# Simulated properties of BaEuZnBr6, polymorph S403

The nominal charges in BaEuZnBr6 are Ba +2, Eu +2, Zn +2 and Br -1. A structure search gave the polymorphs and their orderings their names. “The learned potential” is the interatomic potential of that search. These logs supplement a report on the compound, whose other calculations supply the inputs that aren't derived here.

S403, an ordered state, as relaxed in r²SCAN+rVV10 with no U, in fractional coordinates:
P1; a 7.133, b 9.529, c 10.005, α 107.4, β 103.5, γ 106.2
Ba 0.910 0.666 0.650
Ba 0.594 0.544 0.076
Eu 0.083 0.229 0.239
Eu 0.807 0.163 0.647
Zn 0.599 0.922 0.918
Zn 0.111 0.921 0.431
Br 0.923 0.881 0.002
Br 0.774 0.935 0.327
Br 0.049 0.643 0.330
Br 0.164 0.028 0.694
Br 0.378 0.082 0.376
Br 0.649 0.419 0.760
Br 0.558 0.854 0.657
Br 0.627 0.179 0.076
Br 0.068 0.378 0.545
Br 0.322 0.725 0.935
Br 0.101 0.326 0.976
Br 0.506 0.486 0.357
Ba has 8 Br at 3.18–3.79 Å; Eu has 7 Br at 2.96–3.53 Å; Zn has 4 Br at 2.37–2.45 Å.
By those neighbours, the Ba polyhedra share corners and edges with one another and form sheets; the Eu polyhedra share corners and edges with one another and form sheets; no two Zn share an anion. All the bonds between cations and anions together form a three-dimensional network.

A calculation below may use another cell or other axes, or relax the structure again.

## Thermal expansion and heat capacity of polymorph S403

The phonons here are calculated in the learned interatomic potential that was used for the structure search.

A harmonic crystal doesn't expand. A real one does because its frequencies change with strain, so that straining it can lower the phonons' free energy at the cost of some elastic energy. Two routes are taken. The first expands to first order about the static structure, which gives every direction. The second finds the least of the free energy over several volumes, which also gives the bulk modulus against temperature, but it keeps the static shape of the cell at each volume. Neither includes the change of frequency that the phonons' own amplitudes bring.

### Polymorph S403

The structure (P1, 18 atoms) was taken from DFT and relaxed again in the learned potential, since phonons need a structure at rest in the forces that are used. Its volume went from 32.461 to 32.509 Å³ per atom, a change of 0.1%, and the furthest that an atom moved within the cell was 0.082 Å. The conventional cell is then a = 7.168, b = 9.503 and c = 9.994 Å, with α = 107.7°, β = 104.0° and γ = 105.5°.

The force constants come from moving each of the 18 atoms of the primitive cell by ±0.02 Å along three axes, in a supercell of 180 atoms whose shortest repeat is 19.0 Å. On a mesh of 12×10×8 wave vectors, which avoids Γ, the frequencies reach 7.52 THz and average 3.02 THz. As interpolated, the lowest is imaginary, at 0.17i THz, and the 0.03% of the modes that are imaginary or under 0.1 THz are left out of every sum.

The softest interpolated modes were calculated again in supercells that hold their wave vectors, which are given in the conventional cell's reciprocal axes.

| q | Atoms in the supercell | Lowest mode as interpolated (THz) | Calculated directly (THz) |
| --- | --- | --- | --- |
| (−1/7, −1/21, 4/21) | 378 | 0.17i | 0.27 |
| (1/6, 0, −1/6) | 108 | 0.15i | 0.27 |

The mesh's modes are spread as follows, per atom of the crystal. Each mode is divided among the elements by their shares of its kinetic energy.

| Frequency (THz) | All | Zn | Br | Ba | Eu |
| --- | --- | --- | --- | --- | --- |
| 0.00 to 0.25 | 0.0045 | 0.0004 | 0.0026 | 0.0008 | 0.0008 |
| 0.25 to 0.50 | 0.0266 | 0.0020 | 0.0149 | 0.0043 | 0.0053 |
| 0.50 to 0.75 | 0.0809 | 0.0054 | 0.0457 | 0.0127 | 0.0171 |
| 0.75 to 1.00 | 0.1377 | 0.0087 | 0.0807 | 0.0219 | 0.0264 |
| 1.00 to 1.25 | 0.1686 | 0.0110 | 0.1018 | 0.0287 | 0.0271 |
| 1.25 to 1.50 | 0.1939 | 0.0133 | 0.1229 | 0.0287 | 0.0289 |
| 1.50 to 1.75 | 0.2240 | 0.0186 | 0.1533 | 0.0264 | 0.0256 |
| 1.75 to 2.01 | 0.1994 | 0.0179 | 0.1359 | 0.0229 | 0.0227 |
| 2.01 to 2.26 | 0.1668 | 0.0190 | 0.1084 | 0.0212 | 0.0182 |
| 2.26 to 2.51 | 0.1719 | 0.0181 | 0.1216 | 0.0167 | 0.0155 |
| 2.51 to 2.76 | 0.1442 | 0.0095 | 0.0951 | 0.0199 | 0.0197 |
| 2.76 to 3.01 | 0.1568 | 0.0067 | 0.1106 | 0.0211 | 0.0184 |
| 3.01 to 3.26 | 0.1571 | 0.0041 | 0.1205 | 0.0154 | 0.0170 |
| 3.26 to 3.51 | 0.1631 | 0.0030 | 0.1291 | 0.0169 | 0.0140 |
| 3.51 to 3.76 | 0.1677 | 0.0023 | 0.1214 | 0.0287 | 0.0153 |
| 3.76 to 4.01 | 0.1634 | 0.0016 | 0.1226 | 0.0207 | 0.0186 |
| 4.01 to 4.26 | 0.1130 | 0.0004 | 0.0791 | 0.0148 | 0.0187 |
| 4.26 to 4.51 | 0.0919 | 0.0004 | 0.0664 | 0.0074 | 0.0177 |
| 4.51 to 4.76 | 0.0236 | 0.0001 | 0.0170 | 0.0023 | 0.0041 |
| 5.01 to 5.26 | 0.0144 | 0.0001 | 0.0141 | 0.0000 | 0.0001 |
| 5.26 to 5.51 | 0.0968 | 0.0007 | 0.0957 | 0.0002 | 0.0003 |
| 5.76 to 6.02 | 0.0556 | 0.0284 | 0.0266 | 0.0002 | 0.0003 |
| 6.02 to 6.27 | 0.0556 | 0.0292 | 0.0254 | 0.0004 | 0.0005 |
| 6.52 to 6.77 | 0.0679 | 0.0393 | 0.0281 | 0.0003 | 0.0002 |
| 6.77 to 7.02 | 0.0969 | 0.0577 | 0.0382 | 0.0005 | 0.0004 |
| 7.02 to 7.27 | 0.0019 | 0.0011 | 0.0007 | 0.0000 | 0.0000 |
| 7.27 to 7.52 | 0.0556 | 0.0341 | 0.0210 | 0.0001 | 0.0002 |

#### Heat capacity and entropy

With x = hν/kT, a mode adds k·x²eˣ/(eˣ − 1)² to the heat capacity, k[x/(eˣ − 1) − ln(1 − e⁻ˣ)] to the entropy, and hν/2 + kT ln(1 − e⁻ˣ) to the free energy. These are averaged over the mesh, and given per atom. The mean square frequency is 12.09 THz², which corresponds to a Debye temperature of (h/k)·√(5⟨ν²⟩/3) = 215 K.

| T (K) | Free energy (meV) | Energy (meV) | Entropy (k) | Cv (k) | Cv (J/(g K)) |
| --- | --- | --- | --- | --- | --- |
| 0 | 18.71 | 18.71 | 0.0000 | 0.0000 | 0.0000 |
| 30 | 18.19 | 19.71 | 0.5885 | 1.0039 | 0.0901 |
| 40 | 17.54 | 20.75 | 0.9308 | 1.3809 | 0.1239 |
| 50 | 16.59 | 22.07 | 1.2727 | 1.6833 | 0.1510 |
| 75 | 12.98 | 26.29 | 2.0603 | 2.1849 | 0.1960 |
| 100 | 7.80 | 31.33 | 2.7307 | 2.4632 | 0.2210 |
| 125 | 1.29 | 36.82 | 3.2994 | 2.6259 | 0.2356 |
| 150 | −6.36 | 42.60 | 3.7877 | 2.7267 | 0.2446 |
| 200 | −24.48 | 54.62 | 4.5893 | 2.8375 | 0.2546 |
| 250 | −45.68 | 66.97 | 5.2291 | 2.8930 | 0.2595 |
| 300 | −69.38 | 79.51 | 5.7596 | 2.9244 | 0.2624 |
| 350 | −95.20 | 92.16 | 6.2119 | 2.9438 | 0.2641 |
| 400 | −122.83 | 104.87 | 6.6059 | 2.9565 | 0.2652 |
| 450 | −152.06 | 117.63 | 6.9547 | 2.9653 | 0.2660 |
| 500 | −182.71 | 130.42 | 7.2674 | 2.9717 | 0.2666 |
| 600 | −247.74 | 156.07 | 7.8101 | 2.9800 | 0.2674 |
| 700 | −317.08 | 181.77 | 8.2698 | 2.9851 | 0.2678 |
| 800 | −390.10 | 207.51 | 8.6687 | 2.9884 | 0.2681 |
| 900 | −466.35 | 233.27 | 9.0208 | 2.9906 | 0.2683 |
| 1000 | −545.46 | 259.05 | 9.3360 | 2.9923 | 0.2684 |

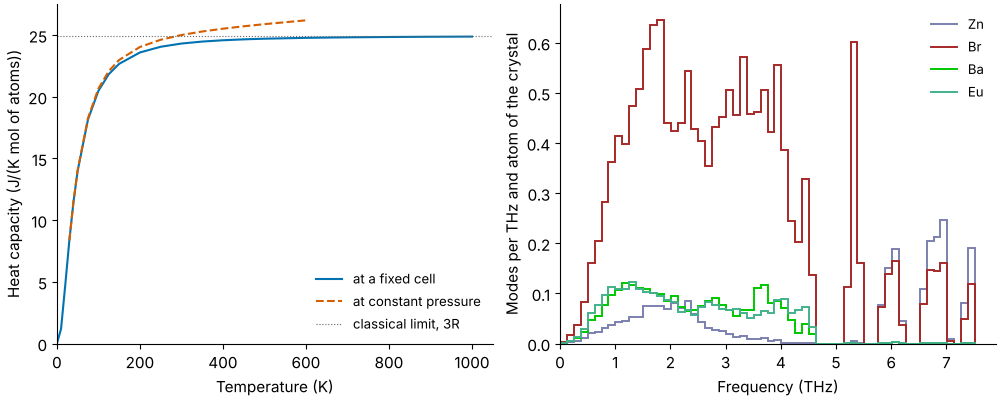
The lattice's heat capacity in S403 (left), and the density of the phonons from which it comes, divided among the elements by their shares of each mode's kinetic energy (right). The curve at constant pressure ends before the strain from warming passes 1.7% in the mean or 3% in one direction.

#### Stiffness

The cell was strained by ±0.6% in each of the six Voigt directions, with shears as engineering strains, and its atoms were relaxed each time. x, y and z are the Cartesian axes in which the conventional cell's unit vectors are a = (1.000, 0.000, 0.000), b = (−0.267, 0.964, 0.000), c = (−0.241, −0.383, 0.892). Stresses are in GPa, and positive in tension.

| Strain | xx | yy | zz | yz | xz | xy | Energy (meV/atom) | Largest shift (Å) |
| --- | --- | --- | --- | --- | --- | --- | --- | --- |
| +xx | 0.162 | 0.068 | 0.092 | −0.003 | 0.013 | −0.020 | 0.099 | 0.022 |
| −xx | −0.167 | −0.073 | −0.097 | 0.004 | −0.015 | 0.023 | 0.105 | 0.022 |
| +yy | 0.068 | 0.154 | 0.079 | −0.005 | −0.014 | −0.005 | 0.098 | 0.024 |
| −yy | −0.072 | −0.164 | −0.082 | 0.005 | 0.015 | 0.005 | 0.103 | 0.023 |
| +zz | 0.091 | 0.079 | 0.213 | 0.013 | 0.011 | 0.011 | 0.131 | 0.019 |
| −zz | −0.098 | −0.083 | −0.222 | −0.014 | −0.011 | −0.011 | 0.138 | 0.019 |
| +yz | −0.003 | −0.005 | 0.013 | 0.048 | −0.010 | 0.005 | 0.033 | 0.010 |
| −yz | 0.003 | 0.004 | −0.014 | −0.048 | 0.011 | −0.005 | 0.033 | 0.010 |
| +xz | 0.013 | −0.015 | 0.010 | −0.010 | 0.066 | 0.002 | 0.044 | 0.009 |
| −xz | −0.015 | 0.014 | −0.012 | 0.010 | −0.068 | −0.002 | 0.045 | 0.009 |
| +xy | −0.022 | −0.007 | 0.011 | 0.005 | 0.002 | 0.027 | 0.020 | 0.014 |
| −xy | 0.021 | 0.003 | −0.011 | −0.005 | −0.002 | −0.028 | 0.020 | 0.014 |

Each column of the stiffness is the difference between two such stresses over 0.012. So C₁₁ = (0.162 − (−0.167))/0.012 = 27.4 GPa. Making the matrix symmetric and giving it the relaxed structure's symmetry changes no entry by more than 0.1 GPa.

| C (GPa) | xx | yy | zz | yz | xz | xy |
| --- | --- | --- | --- | --- | --- | --- |
| xx | 27.4 | 11.7 | 15.7 | −0.6 | 2.3 | −3.6 |
| yy | 11.7 | 26.5 | 13.5 | −0.8 | −2.4 | −0.8 |
| zz | 15.7 | 13.5 | 36.3 | 2.3 | 1.9 | 1.9 |
| yz | −0.6 | −0.8 | 2.3 | 8.0 | −1.7 | 0.8 |
| xz | 2.3 | −2.4 | 1.9 | −1.7 | 11.2 | 0.3 |
| xy | −3.6 | −0.8 | 1.9 | 0.8 | 0.3 | 4.5 |

Its least eigenvalue is 3.2 GPa, so it resists every strain. Its inverse is the compliance S, and one over the sum of S's upper left nine entries is the static bulk modulus under even pressure, 17.9 GPa.

#### Grüneisen parameters

The force constants were calculated again in each of the twelve strained cells. A mode with eigenvector e and angular frequency ω then has γᵢ = −⟨e|∂D/∂εᵢ|e⟩/(2ω²) = −∂ln ω/∂εᵢ, where D is the dynamical matrix, and its volume parameter is the mean of γ along x, y and z. The optical modes at Γ are these. Modes within 0.005 THz share their mean. No separate long-range electric term is added to the phonons, so the splitting of longitudinal from transverse optical modes is missing at Γ and rough near it.

| Mode | THz | Mostly | γ xx | γ yy | γ zz | γ volume |
| --- | --- | --- | --- | --- | --- | --- |
| 4 | 0.90 | Br 49% | 0.00 | 2.18 | 1.15 | 1.11 |
| 5 | 1.01 | Br 59% | −0.09 | 3.19 | 1.23 | 1.44 |
| 6 | 1.08 | Br 59% | 0.17 | 1.46 | 1.34 | 0.99 |
| 7 | 1.12 | Br 72% | 0.30 | 2.64 | −0.22 | 0.91 |
| 8 | 1.30 | Br 82% | 1.09 | 1.44 | 1.49 | 1.34 |
| 9 | 1.32 | Br 51% | 0.81 | 0.49 | 2.89 | 1.40 |
| 10 | 1.39 | Br 70% | 1.56 | 0.40 | 1.10 | 1.02 |
| 11 | 1.43 | Br 51% | 1.37 | 0.60 | 2.02 | 1.33 |
| 12 | 1.49 | Br 60% | 0.45 | 1.05 | 0.97 | 0.82 |
| 13 | 1.55 | Br 72% | 1.29 | 0.89 | 1.29 | 1.16 |
| 14 | 1.57 | Br 60% | 1.51 | 1.35 | 1.22 | 1.36 |
| 15 | 1.66 | Br 93% | 1.70 | 1.43 | 3.25 | 2.13 |
| 16 | 1.74 | Br 50% | 1.88 | 1.91 | 0.83 | 1.54 |
| 17 | 1.79 | Br 66% | 1.92 | 1.39 | 1.34 | 1.55 |
| 18 | 1.89 | Br 76% | 2.06 | 2.17 | 1.06 | 1.76 |
| 19 | 1.92 | Br 54% | 1.56 | 0.90 | 2.00 | 1.49 |
| 20 | 2.07 | Br 60% | 1.17 | 1.33 | 1.25 | 1.25 |
| 21 | 2.15 | Br 66% | 1.39 | 1.33 | 2.15 | 1.62 |
| 22 | 2.28 | Br 78% | 0.59 | 1.07 | 0.97 | 0.88 |
| 23 | 2.35 | Br 80% | 1.08 | 1.50 | 1.72 | 1.44 |
| 24 | 2.40 | Br 63% | 0.90 | 0.81 | 1.46 | 1.06 |
| 25 | 2.42 | Br 83% | 1.26 | 1.28 | 1.49 | 1.34 |
| 26 | 2.58 | Br 64% | 1.83 | 1.18 | 0.37 | 1.12 |
| 27 | 2.71 | Br 61% | 1.05 | 0.94 | 1.15 | 1.05 |
| 28 | 2.84 | Br 68% | 0.89 | 0.78 | 1.19 | 0.96 |
| 29 | 2.84 | Br 83% | 0.89 | 0.78 | 1.19 | 0.96 |
| 30 | 2.99 | Br 75% | 1.65 | 0.80 | 1.80 | 1.42 |
| 31 | 3.08 | Br 68% | 1.09 | 1.00 | 1.59 | 1.22 |
| 32 | 3.13 | Br 54% | 1.12 | 0.80 | 1.32 | 1.08 |
| 33 | 3.24 | Br 71% | 1.05 | 1.32 | 1.46 | 1.28 |
| 34 | 3.29 | Br 77% | 1.31 | 0.65 | 1.64 | 1.20 |
| 35 | 3.40 | Br 76% | 1.12 | 0.66 | 1.50 | 1.09 |
| 36 | 3.50 | Br 89% | 1.71 | 0.98 | 0.74 | 1.14 |
| 37 | 3.54 | Br 73% | 1.21 | 1.11 | 1.32 | 1.21 |
| 38 | 3.64 | Br 65% | 1.05 | 1.39 | 1.24 | 1.23 |
| 39 | 3.70 | Br 70% | 1.03 | 1.13 | 1.51 | 1.22 |
| 40 | 3.78 | Br 77% | 0.79 | 0.79 | 1.27 | 0.95 |
| 41 | 3.84 | Br 75% | 1.12 | 1.09 | 1.11 | 1.10 |
| 42 | 3.89 | Br 70% | 0.90 | 1.13 | 2.14 | 1.39 |
| 43 | 3.94 | Br 81% | 1.02 | 0.96 | 1.95 | 1.31 |
| 44 | 4.07 | Br 75% | 0.85 | 1.59 | 1.35 | 1.26 |
| 45 | 4.26 | Br 70% | 0.92 | 0.92 | 1.29 | 1.04 |
| 46 | 4.45 | Br 80% | 0.95 | 0.64 | 1.72 | 1.10 |
| 47 | 5.28 | Br 99% | 0.44 | 0.51 | 0.56 | 0.51 |
| 48 | 5.41 | Br 99% | 0.46 | 0.27 | 0.30 | 0.34 |
| 49 | 5.88 | Zn 50% | 1.37 | 0.08 | 0.05 | 0.50 |
| 50 | 6.05 | Zn 54% | 1.34 | −0.18 | −0.15 | 0.34 |
| 51 | 6.64 | Zn 57% | 0.15 | 0.17 | 0.47 | 0.26 |
| 52 | 6.70 | Zn 59% | 0.17 | 0.45 | 0.40 | 0.34 |
| 53 | 6.88 | Zn 60% | 0.24 | 0.65 | 0.81 | 0.56 |
| 54 | 7.32 | Zn 62% | 0.11 | 0.60 | 0.34 | 0.35 |

Over the whole mesh, with the branches numbered by frequency at each wave vector:

| Branch | Range (THz) | Mean γ | Its standard deviation | Heat capacity at 300 K (k) | Mostly |
| --- | --- | --- | --- | --- | --- |
| 1 | 0.17i to 0.70 | 1.45 | 2.42 | 0.987 | Br 56% |
| 2 | 0.08 to 0.83 | 1.36 | 0.69 | 0.997 | Br 57% |
| 3 | 0.19 to 0.94 | 1.46 | 0.49 | 0.999 | Br 57% |
| 4 | 0.80 to 1.01 | 1.41 | 0.38 | 0.998 | Br 59% |
| 5 | 0.85 to 1.10 | 1.45 | 0.37 | 0.998 | Br 61% |
| 6 | 0.93 to 1.20 | 1.41 | 0.40 | 0.997 | Br 62% |
| 7 | 1.05 to 1.25 | 1.41 | 0.39 | 0.997 | Br 59% |
| 8 | 1.13 to 1.32 | 1.45 | 0.35 | 0.997 | Br 61% |
| 9 | 1.24 to 1.42 | 1.35 | 0.32 | 0.996 | Br 62% |
| 10 | 1.30 to 1.50 | 1.42 | 0.32 | 0.996 | Br 64% |
| 11 | 1.39 to 1.55 | 1.47 | 0.27 | 0.995 | Br 65% |
| 12 | 1.45 to 1.61 | 1.44 | 0.24 | 0.995 | Br 66% |
| 13 | 1.52 to 1.69 | 1.43 | 0.23 | 0.995 | Br 67% |
| 14 | 1.56 to 1.76 | 1.41 | 0.25 | 0.994 | Br 69% |
| 15 | 1.63 to 1.81 | 1.48 | 0.22 | 0.994 | Br 70% |
| 16 | 1.71 to 1.87 | 1.49 | 0.24 | 0.993 | Br 71% |
| 17 | 1.75 to 1.92 | 1.58 | 0.18 | 0.993 | Br 72% |
| 18 | 1.82 to 2.00 | 1.45 | 0.24 | 0.992 | Br 65% |
| 19 | 1.91 to 2.09 | 1.33 | 0.19 | 0.992 | Br 63% |
| 20 | 1.99 to 2.13 | 1.25 | 0.15 | 0.991 | Br 61% |
| 21 | 2.09 to 2.23 | 1.28 | 0.17 | 0.990 | Br 68% |
| 22 | 2.18 to 2.30 | 1.20 | 0.17 | 0.989 | Br 68% |
| 23 | 2.28 to 2.39 | 1.20 | 0.21 | 0.989 | Br 71% |
| 24 | 2.33 to 2.45 | 1.15 | 0.19 | 0.988 | Br 72% |
| 25 | 2.40 to 2.58 | 1.11 | 0.17 | 0.987 | Br 71% |
| 26 | 2.47 to 2.67 | 1.07 | 0.18 | 0.986 | Br 66% |
| 27 | 2.56 to 2.75 | 1.11 | 0.13 | 0.985 | Br 64% |
| 28 | 2.67 to 2.89 | 1.15 | 0.12 | 0.984 | Br 68% |
| 29 | 2.77 to 2.96 | 1.15 | 0.16 | 0.983 | Br 68% |
| 30 | 2.89 to 3.02 | 1.15 | 0.12 | 0.982 | Br 72% |
| 31 | 2.95 to 3.10 | 1.20 | 0.11 | 0.981 | Br 75% |
| 32 | 3.06 to 3.18 | 1.23 | 0.10 | 0.979 | Br 78% |
| 33 | 3.14 to 3.27 | 1.20 | 0.11 | 0.978 | Br 77% |
| 34 | 3.25 to 3.34 | 1.24 | 0.09 | 0.977 | Br 79% |
| 35 | 3.33 to 3.46 | 1.17 | 0.11 | 0.976 | Br 81% |
| 36 | 3.40 to 3.59 | 1.16 | 0.17 | 0.975 | Br 77% |
| 37 | 3.48 to 3.65 | 1.25 | 0.11 | 0.973 | Br 72% |
| 38 | 3.57 to 3.72 | 1.23 | 0.09 | 0.972 | Br 70% |
| 39 | 3.67 to 3.79 | 1.22 | 0.09 | 0.971 | Br 74% |
| 40 | 3.78 to 3.92 | 1.21 | 0.07 | 0.969 | Br 73% |
| 41 | 3.82 to 3.96 | 1.26 | 0.11 | 0.968 | Br 77% |
| 42 | 3.88 to 4.08 | 1.21 | 0.12 | 0.967 | Br 74% |
| 43 | 3.94 to 4.17 | 1.12 | 0.10 | 0.965 | Br 70% |
| 44 | 4.07 to 4.30 | 1.12 | 0.12 | 0.964 | Br 70% |
| 45 | 4.26 to 4.49 | 1.02 | 0.08 | 0.960 | Br 70% |
| 46 | 4.41 to 4.61 | 1.06 | 0.06 | 0.958 | Br 75% |
| 47 | 5.25 to 5.30 | 0.50 | 0.02 | 0.943 | Br 98% |
| 48 | 5.33 to 5.42 | 0.35 | 0.02 | 0.941 | Br 99% |
| 49 | 5.85 to 6.00 | 0.46 | 0.02 | 0.929 | Zn 51% |
| 50 | 6.03 to 6.18 | 0.34 | 0.02 | 0.924 | Zn 53% |
| 51 | 6.60 to 6.71 | 0.32 | 0.03 | 0.911 | Zn 58% |
| 52 | 6.70 to 6.88 | 0.35 | 0.07 | 0.907 | Zn 59% |
| 53 | 6.88 to 7.04 | 0.56 | 0.06 | 0.903 | Zn 60% |
| 54 | 7.32 to 7.52 | 0.37 | 0.03 | 0.891 | Zn 61% |

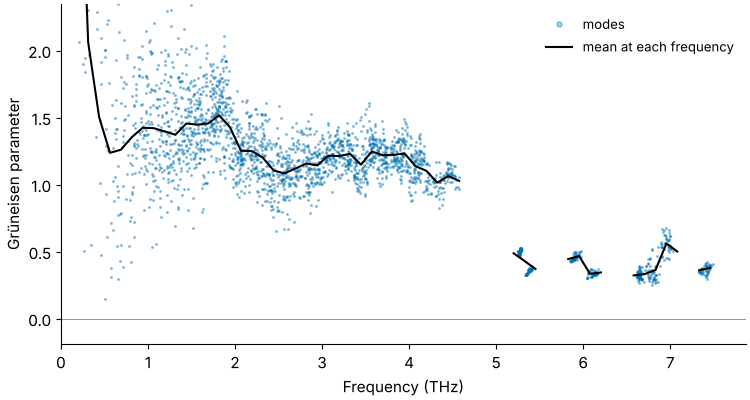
The volume Grüneisen parameters of 2,500 modes of S403 picked at random from the mesh, of which 16 lie outside the plot. A positive one softens as the crystal swells. Modes with a negative one hold 0.2% of the heat capacity at 300 K.

#### Expansion to first order

Warming at a fixed cell builds up a thermal pressure, positive in compression, whose slope with temperature is Σ c·γᵢ/V over the modes, where c is a mode's heat capacity. Letting the cell yield turns that into α = S·Σ c·γ/V. At 300 K, Cv = 2.9244 k per atom and V = 32.509 Å³ per atom, so Cv/V = 1.2420 MPa/K.

| Direction | γ, weighted by heat capacity | Thermal pressure's slope (MPa/K) | α (10⁻⁶/K) |
| --- | --- | --- | --- |
| xx | 1.039 | 1.291 | 27.56 |
| yy | 1.192 | 1.480 | 35.38 |
| zz | 1.253 | 1.556 | 16.90 |
| yz | −0.056 | −0.069 | −13.00 |
| xz | −0.014 | −0.017 | −5.62 |
| xy | 0.055 | 0.068 | 38.89 |

The first three add up to a volume coefficient of 79.8×10⁻⁶/K, and the shears are engineering strains. The tensor's principal values are 10.9, 16.4, 52.6×10⁻⁶/K. Zero-point motion alone swells the static cell by 0.48% in volume. The heat capacity at constant pressure adds T·V·α·C·α, which is 0.0833 k per atom at 300 K.

| T (K) | γ = αBV/Cv | α along a (10⁻⁶/K) | along b | along c | α volume | Volume over the static one (%) | Cp (J/(K mol of atoms)) |
| --- | --- | --- | --- | --- | --- | --- | --- |
| 30 | 1.435 | 10.86 | 10.70 | 14.27 | 34.16 | 0.525 | 8.361 |
| 40 | 1.365 | 14.42 | 14.33 | 17.63 | 44.69 | 0.564 | 11.512 |
| 50 | 1.318 | 17.16 | 16.92 | 20.28 | 52.61 | 0.613 | 14.048 |
| 75 | 1.248 | 21.52 | 20.62 | 24.37 | 64.65 | 0.762 | 18.282 |
| 100 | 1.211 | 23.85 | 22.35 | 26.42 | 70.71 | 0.932 | 20.663 |
| 125 | 1.189 | 25.18 | 23.28 | 27.54 | 74.06 | 1.113 | 22.082 |
| 150 | 1.176 | 26.00 | 23.82 | 28.21 | 76.06 | 1.301 | 22.986 |
| 200 | 1.162 | 26.88 | 24.38 | 28.92 | 78.20 | 1.687 | 24.036 |
| 250 | 1.155 | 27.32 | 24.66 | 29.28 | 79.26 | 2.081 | 24.623 |
| 300 | 1.151 | 27.57 | 24.81 | 29.47 | 79.84 | 2.479 | 25.007 |
| 350 | 1.149 | 27.72 | 24.90 | 29.59 | 80.20 | 2.879 | 25.291 |
| 400 | 1.147 | 27.82 | 24.96 | 29.67 | 80.44 | 3.281 | 25.518 |
| 450 | 1.146 | 27.89 | 25.00 | 29.73 | 80.60 | 3.683 | 25.713 |
| 500 | 1.146 | 27.94 | 25.03 | 29.77 | 80.72 | 4.087 | 25.887 |
| 600 | 1.145 | 28.00 | 25.07 | 29.82 | 80.87 | 4.895 | 26.197 |

Under 30 K the mesh is too coarse for the few modes that count. By 700 K the strain from warming has passed 1.7% in the mean or 3% in one direction, and a theory of first order gives no value.

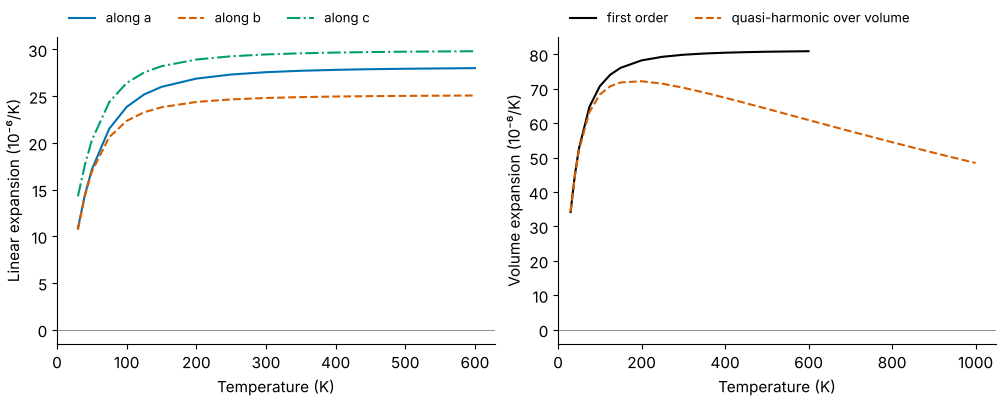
The coefficients of thermal expansion of S403, along the conventional cell's axes to first order (left) and of its volume (right). The first-order curves end before the strain from warming passes 1.7% in the mean or 3% in one direction. The quasi-harmonic curve ends where its least free energy leaves the volumes in the fit, or at 1,000 K.

#### The quasi-harmonic approximation over volume

At each of these volumes the cell's shape and the atoms were relaxed in the static potential, and the phonons were calculated again. Energies are in meV per atom, the static one being measured from the static minimum.

| Change (%) | Volume (Å³/atom) | Static energy | Static pressure (GPa) | Lowest mode (THz) | Mean (THz) | Phonons' free energy at 0 K | 300 K | 600 K | 900 K | In the fit |
| --- | --- | --- | --- | --- | --- | --- | --- | --- | --- | --- |
| −3.5 | 31.371 | 2.41 | 0.703 | 0.09i | 3.119 | 19.35 | −66.25 | −241.57 | −457.12 | no |
| −2.0 | 31.858 | 0.76 | 0.383 | 0.12i | 3.074 | 19.07 | −67.58 | −244.19 | −461.03 | yes |
| −1.0 | 32.184 | 0.19 | 0.185 | 0.15i | 3.044 | 18.88 | −68.47 | −245.93 | −463.64 | yes |
| 0.0 | 32.509 | 0.00 | 0.000 | 0.17i | 3.015 | 18.71 | −69.38 | −247.74 | −466.34 | yes |
| 1.0 | 32.834 | 0.18 | −0.173 | 0.19i | 2.988 | 18.53 | −70.25 | −249.44 | −468.87 | yes |
| 2.0 | 33.159 | 0.69 | −0.335 | 0.21i | 2.961 | 18.37 | −71.07 | −251.04 | −471.26 | yes |
| 3.5 | 33.646 | 2.06 | −0.558 | 0.23i | 2.920 | 18.12 | −72.43 | −253.72 | −475.26 | yes |
| 5.0 | 34.134 | 4.05 | −0.748 | 0.23i | 2.886 | 17.90 | −73.48 | −255.78 | −478.33 | yes |
| 7.0 | 34.784 | 7.59 | −0.998 | 0.18i | 2.845 | 17.65 | −74.55 | −257.91 | −481.53 | yes |
| 9.5 | 35.597 | 13.34 | −1.274 | 0.16i | 2.789 | 17.30 | −76.37 | −261.52 | −486.94 | no |

Modes that are imaginary or under 0.1 THz are left out of the sums, and take their entropy with them. So the fit uses the longest run of volumes round the static one in which a real lowest mode keeps a third of its frequency, the share that is left out changes by under 0.05%, the cell relaxed, and the results lie on smooth curves.

The static energy is fitted by a third-order Birch–Murnaghan curve, which gives the calculated pressures within 0.02 GPa, and the phonons' free energy by a parabola, which misses it at 300 K by at most 0.114 meV per atom. Their sum F is least at the equilibrium volume. There B = V·∂²F/∂V², α = (∂s/∂V)/B with s the entropy, and Cp = Cv + T·V·B·α².

| T (K) | Volume (Å³/atom) | B (GPa) | α volume (10⁻⁶/K) | The same to first order | Cp (J/(K mol of atoms)) |
| --- | --- | --- | --- | --- | --- |
| 0 | 32.6653 | 17.8 | 0.0 | 0.0 | 0.000 |
| 50 | 32.7084 | 17.8 | 52.1 | 52.6 | 14.114 |
| 75 | 32.7560 | 17.8 | 63.2 | 64.7 | 18.333 |
| 100 | 32.8101 | 17.8 | 68.3 | 70.7 | 20.696 |
| 125 | 32.8672 | 17.8 | 70.7 | 74.1 | 22.096 |
| 150 | 32.9264 | 17.8 | 71.8 | 76.1 | 22.981 |
| 200 | 33.0449 | 17.8 | 72.2 | 78.2 | 23.989 |
| 250 | 33.1641 | 17.9 | 71.4 | 79.3 | 24.529 |
| 300 | 33.2819 | 17.9 | 70.3 | 79.8 | 24.861 |
| 350 | 33.3975 | 17.9 | 68.9 | 80.2 | 25.086 |
| 400 | 33.5116 | 18.0 | 67.4 | 80.4 | 25.250 |
| 450 | 33.6235 | 18.1 | 65.8 | 80.6 | 25.374 |
| 500 | 33.7325 | 18.2 | 64.2 | 80.7 | 25.472 |
| 600 | 33.9446 | 18.4 | 60.9 | 80.9 | 25.616 |
| 700 | 34.1465 | 18.7 | 57.6 | none | 25.712 |
| 800 | 34.3381 | 19.0 | 54.4 | none | 25.776 |
| 900 | 34.5202 | 19.3 | 51.4 | none | 25.818 |
| 1000 | 34.6928 | 19.7 | 48.4 | none | 25.843 |

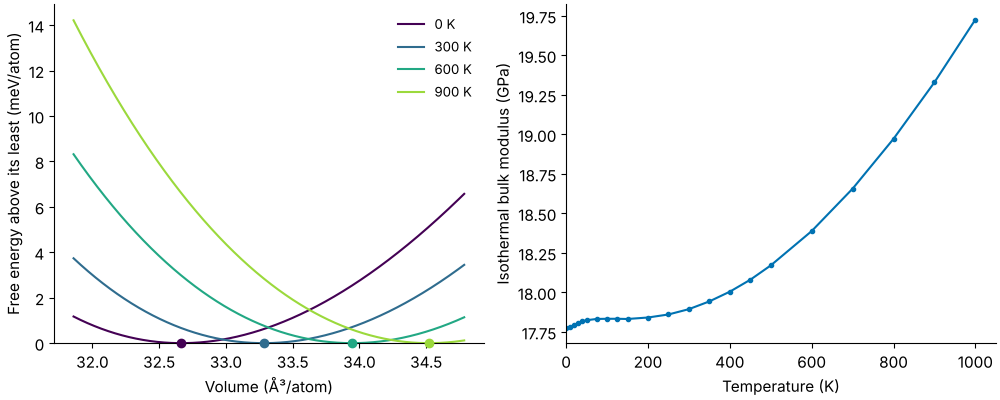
The fitted quasi-harmonic free energy of S403 against volume, each curve measured from its own lowest value, with a dot on each minimum that lies inside the range (left). The bulk modulus is the curvature at the minimum (right).

#### Error bars

The first-order calculation was repeated with a supercell of 90 atoms, a mesh of 8×6×6 and strains of ±1.0%. Its lowest mode is 0.06 THz. At 300 K the two runs give the following.

| Run | α along a (10⁻⁶/K) | along b | along c | α volume | γ = αBV/Cv | Static B (GPa) | Cp (J/(K mol of atoms)) | Entropy (J/(K mol of atoms)) |
| --- | --- | --- | --- | --- | --- | --- | --- | --- |
| Main | 27.57 | 24.81 | 29.47 | 79.84 | 1.15 | 17.91 | 25.01 | 47.89 |
| Repeated | 26.29 | 26.99 | 26.97 | 79.42 | 1.14 | 17.90 | 25.00 | 47.96 |

The fit over volume was repeated without an outer volume.

| Fit | B (GPa) | α volume (10⁻⁶/K) |
| --- | --- | --- |
| All volumes | 17.89 | 70.26 |
| Without the smallest | 18.37 | 69.34 |
| Without the largest | 16.55 | 78.75 |

| Value | Source | Arithmetic | Change |
| --- | --- | --- | --- |
| Volume expansion, first order (10⁻⁶/K) | supercell, mesh and strain | 79.42 − 79.84 | −0.42 |
| Volume expansion, first order (10⁻⁶/K) | the two theories | 70.26 − 79.84 | −9.58 |
| Volume expansion, quasi-harmonic over volume (10⁻⁶/K) | the two theories | 79.84 − 70.26 | 9.58 |
| Volume expansion, quasi-harmonic over volume (10⁻⁶/K) | the fit's range | 78.75 − 70.26 | 8.49 |
| Grüneisen parameter, αBV/Cv | supercell, mesh and strain | 1.14 − 1.15 | −0.01 |
| Grüneisen parameter, αBV/Cv | the two theories | −9.58 × 0.0144, which is BV/Cv in 10⁶ K | −0.14 |
| Cp (J/(K mol of atoms)) | supercell, mesh and strain | 25.00 − 25.01 | −0.01 |
| Cp (J/(K mol of atoms)) | the expansion's bar | 2 × 9.59/79.84 × 0.69, which is Cp − Cv | 0.17 |
| Vibrational entropy (J/(K mol of atoms)) | supercell, mesh and strain | 47.96 − 47.89 | 0.07 |
| Static bulk modulus (GPa) | supercell, mesh and strain | 17.90 − 17.91 | −0.01 |
| Bulk modulus, quasi-harmonic over volume (GPa) | the fit's range | 16.55 − 17.89 | −1.34 |

A value's bar is the root of the sum of the squares of its changes, and at least one in the last place that is printed.

### The polymorph's values

| At 300 K | Value | Error bar | The bar covers |
| --- | --- | --- | --- |
| Volume expansion, first order (10⁻⁶/K) | 79.8 | ±9.6 | supercell, mesh and strain; the two theories |
| Volume expansion, quasi-harmonic over volume (10⁻⁶/K) | 70.3 | ±12.8 | the two theories; the fit's range |
| Grüneisen parameter, αBV/Cv | 1.15 | ±0.14 | supercell, mesh and strain; the two theories |
| Cp (J/(K mol of atoms)) | 25.01 | ±0.17 | supercell, mesh and strain; the expansion's bar |
| Vibrational entropy (J/(K mol of atoms)) | 47.89 | ±0.07 | supercell, mesh and strain |
| Static bulk modulus (GPa) | 17.9 | ±0.1 | supercell, mesh and strain |
| Bulk modulus, quasi-harmonic over volume (GPa) | 17.9 | ±1.3 | the fit's range |
| Cp (J/(g K)) | 0.270 | ±0.002 | supercell, mesh and strain; the expansion's bar |
| Debye temperature of the hot limit, from the mean square frequency (K) | 215 | not calculated | nothing |

The linear expansion of S403 at 300 K, to first order and in 10⁻⁶/K, is:

| Run | Along a | Along b | Along c | Least principal value | Middle | Greatest |
| --- | --- | --- | --- | --- | --- | --- |
| Main | 27.6 | 24.8 | 29.5 | 10.9 | 16.4 | 52.6 |
| Repeated with other settings | 26.3 | 27.0 | 27.0 | 10.6 | 16.8 | 52.0 |

As a test, six supercells were drawn from the harmonic phonons' own distribution of displacements, with zero-point motion. This is the rms force that the harmonic constants miss in them, as a share of the whole, at the first of 100, 300 and 600 K where it passes 40%. A large share need not shift an element's mean frequency much.

| T (K) | All atoms of S403 | Zn | Br | Ba | Eu |
| --- | --- | --- | --- | --- | --- |
| 600 | 46% | 44% | 44% | 50% | 54% |

No bar covers anharmonicity beyond the quasi-harmonic level or the functional's error. With the force constants interpolated between the supercell's own wave vectors, S403 has imaginary modes down to 0.17i THz, which are left out of any sum that meets them. At q = (−1/7, −1/21, 4/21) in the conventional cell's reciprocal axes, interpolation gives 0.17i THz, and a supercell that holds that wave vector gives 0.27 THz. So that mode is an artefact of the interpolation. The potential has no spins, so magnetic order, its heat capacity and its coupling to the lattice are left out. In S403 46% of the rms force at 600 K isn't harmonic, so its values at that temperature and above are rough. No separate long-range electric term is added to the phonons, so the splitting of longitudinal from transverse optical modes is missing at Γ and rough near it. Values above room temperature assume that the phase survives.

The route over volume fits a parabola to the phonons' free energy and entropy. On the same volumes, other polynomials give:

| T (K) | Fit | Volume expansion (10⁻⁶/K) | Bulk modulus (GPa) |
| --- | --- | --- | --- |
| 600 | Parabola, as above | 60.9 | 18.4 |
| 600 | Cubic | 49.7 | 22.8 |
| 600 | Quartic | 49.4 | 23.4 |

So these quasi-harmonic values hang on the fit's order, which no bar covers. The higher orders also follow the noise more, so they don't replace the parabola's.

The quasi-harmonic bulk modulus rises on warming here, which is suspect. The scan over volume keeps the shape of least static energy at each volume, and not that of least free energy. In another structure, where that was tested by freeing all six strains, it had left the expansion above 300 K too low. So the quasi-harmonic values are rough, most of all when hot.

## Thermal conductivity of the lattice of polymorph S403

The phonons here are calculated in the learned interatomic potential that was used for the structure search.

Phonons carry heat in two ways. Each mode travels as a particle until it is scattered, which gives κ = Σ c·v·v·τ/V from its heat capacity c, group velocity v and lifetime τ. Where branches lie closer together than their widths, heat also passes between them like a wave. That second part, the coherence, comes from the terms of the Green–Kubo formula that join two different branches at one wave vector, each weighted by a Lorentzian of their difference in frequency with the sum of their widths. It is negligible in simple crystals, but its share grows with temperature, and it can dominate in large or soft cells. Both need the modes' widths, and so the cubic part of the energy.

### Polymorph S403

The structure (18 atoms in the primitive cell) is at rest in the potential, and its harmonic constants come from a supercell of 180 atoms.

#### How anharmonic it is

Six supercells were drawn at each temperature from the harmonic phonons' own distribution of displacements, with zero-point motion and without modes under 0.3 THz. The measure is the rms of the force that the harmonic constants miss, over the rms of the whole force. Perturbation theory is taken here to be rough where that passes 0.4.

| T (K) | All atoms | Zn | Br | Ba | Eu |
| --- | --- | --- | --- | --- | --- |
| 100 | 0.199 | 0.205 | 0.191 | 0.207 | 0.217 |
| 300 | 0.339 | 0.320 | 0.336 | 0.347 | 0.371 |
| 600 | 0.462 | 0.438 | 0.442 | 0.501 | 0.544 |

#### Third-order force constants

Each atom of the primitive cell was moved by ±0.03 Å along each axis, together with each atom within 6.92 Å of it, in a supercell of 90 atoms. That took 27,216 supercells. From the force F on a third atom, Φ = −[F(+,+) − F(+,−) − F(−,+) + F(−,−)]/(4h²), where h is the step. The constants were kept for the 17,220 ordered sets of three atoms, the first in the primitive cell, that all lie within that range of one another. They should not depend on the order of the three, and averaging over the orders changed them by 1.92%. They should also sum to zero over any one atom, since moving the whole crystal costs nothing. The cut-off breaks that rule slightly, and restoring it changed them by 0.92%.

#### Widths

A mode decays into two others, or merges with one, at a rate given by the golden rule, and its width is that rate over 2π. The sum runs over a mesh of 378 wave vectors, of which 190 are distinct, with tetrahedra for the conservation of energy. Natural isotopes add a width that doesn't depend on temperature. Widths here are full widths in THz, and a lifetime is τ = 1/(2π × width). These are the optical modes at Γ. The rule fails for a mode that is wider than its frequency, and overstates the isotopes' width in a flat branch. No separate long-range electric term is added to the phonons, so the splitting of longitudinal from transverse optical modes is missing at Γ and rough near it.

| Mode | THz | Width at 100 K | 300 K | 600 K | From isotopes | Lifetime at 300 K (ps) |
| --- | --- | --- | --- | --- | --- | --- |
| 4 | 0.90 | 0.0312 | 0.0982 | 0.1974 | 0.0000 | 1.62 |
| 5 | 1.01 | 0.0425 | 0.1319 | 0.2648 | 0.0001 | 1.21 |
| 6 | 1.08 | 0.0275 | 0.0866 | 0.1742 | 0.0001 | 1.84 |
| 7 | 1.12 | 0.0273 | 0.0854 | 0.1714 | 0.0001 | 1.86 |
| 8 | 1.30 | 0.0259 | 0.0820 | 0.1649 | 0.0001 | 1.94 |
| 9 | 1.32 | 0.0376 | 0.1188 | 0.2388 | 0.0001 | 1.34 |
| 10 | 1.39 | 0.0271 | 0.0859 | 0.1728 | 0.0002 | 1.85 |
| 11 | 1.43 | 0.0331 | 0.1038 | 0.2086 | 0.0001 | 1.53 |
| 12 | 1.49 | 0.0307 | 0.0961 | 0.1930 | 0.0002 | 1.65 |
| 13 | 1.55 | 0.0416 | 0.1289 | 0.2586 | 0.0004 | 1.23 |
| 14 | 1.57 | 0.0237 | 0.0743 | 0.1494 | 0.0003 | 2.13 |
| 15 | 1.66 | 0.0474 | 0.1471 | 0.2953 | 0.0005 | 1.08 |
| 16 | 1.74 | 0.0340 | 0.1074 | 0.2158 | 0.0003 | 1.48 |
| 17 | 1.79 | 0.0333 | 0.1041 | 0.2091 | 0.0004 | 1.52 |
| 18 | 1.89 | 0.0400 | 0.1230 | 0.2467 | 0.0006 | 1.29 |
| 19 | 1.92 | 0.0417 | 0.1297 | 0.2604 | 0.0003 | 1.22 |
| 20 | 2.07 | 0.0345 | 0.1074 | 0.2157 | 0.0011 | 1.47 |
| 21 | 2.15 | 0.0406 | 0.1243 | 0.2491 | 0.0005 | 1.28 |
| 22 | 2.28 | 0.0390 | 0.1196 | 0.2397 | 0.0003 | 1.33 |
| 23 | 2.35 | 0.0493 | 0.1507 | 0.3020 | 0.0010 | 1.05 |
| 24 | 2.40 | 0.0468 | 0.1418 | 0.2839 | 0.0005 | 1.12 |
| 25 | 2.42 | 0.0557 | 0.1688 | 0.3380 | 0.0004 | 0.941 |
| 26 | 2.58 | 0.0641 | 0.1946 | 0.3898 | 0.0007 | 0.815 |
| 27 | 2.71 | 0.0699 | 0.2107 | 0.4217 | 0.0004 | 0.754 |
| 28 | 2.84 | 0.0491 | 0.1479 | 0.2960 | 0.0007 | 1.07 |
| 29 | 2.84 | 0.0485 | 0.1465 | 0.2932 | 0.0011 | 1.08 |
| 30 | 2.99 | 0.0768 | 0.2290 | 0.4579 | 0.0010 | 0.692 |
| 31 | 3.08 | 0.0648 | 0.1938 | 0.3876 | 0.0005 | 0.819 |
| 32 | 3.13 | 0.0432 | 0.1298 | 0.2596 | 0.0010 | 1.22 |
| 33 | 3.24 | 0.0457 | 0.1354 | 0.2705 | 0.0009 | 1.17 |
| 34 | 3.29 | 0.0653 | 0.1939 | 0.3875 | 0.0016 | 0.814 |
| 35 | 3.40 | 0.0450 | 0.1331 | 0.2660 | 0.0010 | 1.19 |
| 36 | 3.50 | 0.0589 | 0.1738 | 0.3471 | 0.0011 | 0.910 |
| 37 | 3.54 | 0.0441 | 0.1296 | 0.2588 | 0.0010 | 1.22 |
| 38 | 3.64 | 0.0410 | 0.1204 | 0.2404 | 0.0030 | 1.29 |
| 39 | 3.70 | 0.0581 | 0.1696 | 0.3383 | 0.0015 | 0.930 |
| 40 | 3.78 | 0.0498 | 0.1452 | 0.2895 | 0.0000 | 1.10 |
| 41 | 3.84 | 0.0536 | 0.1553 | 0.3097 | 0.0024 | 1.01 |
| 42 | 3.89 | 0.0747 | 0.2156 | 0.4295 | 0.0030 | 0.728 |
| 43 | 3.94 | 0.0632 | 0.1817 | 0.3620 | 0.0041 | 0.857 |
| 44 | 4.07 | 0.0443 | 0.1271 | 0.2531 | 0.0030 | 1.22 |
| 45 | 4.26 | 0.0383 | 0.1101 | 0.2193 | 0.0010 | 1.43 |
| 46 | 4.45 | 0.0440 | 0.1251 | 0.2489 | 0.0081 | 1.19 |
| 47 | 5.28 | 0.0377 | 0.1109 | 0.2216 | 0.0429 | 1.03 |
| 48 | 5.41 | 0.0385 | 0.1136 | 0.2270 | 0.0257 | 1.14 |
| 49 | 5.88 | 0.0580 | 0.1791 | 0.3594 | 0.0594 | 0.668 |
| 50 | 6.05 | 0.0479 | 0.1446 | 0.2895 | 0.0531 | 0.805 |
| 51 | 6.64 | 0.0458 | 0.1322 | 0.2633 | 0.2738 | 0.392 |
| 52 | 6.70 | 0.0491 | 0.1367 | 0.2713 | 0.0028 | 1.14 |
| 53 | 6.88 | 0.0461 | 0.1250 | 0.2473 | 0.0005 | 1.27 |
| 54 | 7.32 | 0.0582 | 0.1577 | 0.3119 | 0.0000 | 1.01 |

Over the whole mesh at 300 K, with the branches numbered by frequency and the means weighted by heat capacity:

| Branch | Mean THz | Heat capacity (kJ/(m³ K)) | Mean speed (km/s) | Mean width (THz) | Particle conductivity (mW/(m K)) |
| --- | --- | --- | --- | --- | --- |
| 1 | 0.50 | 23.4 | 0.915 | 0.0523 | 35.7 |
| 2 | 0.64 | 23.5 | 0.811 | 0.0564 | 42.4 |
| 3 | 0.80 | 23.5 | 0.632 | 0.0691 | 28.2 |
| 4 | 0.91 | 23.6 | 0.431 | 0.0773 | 4.0 |
| 5 | 1.00 | 23.5 | 0.422 | 0.0763 | 3.6 |
| 6 | 1.08 | 23.5 | 0.388 | 0.0827 | 2.9 |
| 7 | 1.17 | 23.5 | 0.369 | 0.0816 | 2.6 |
| 8 | 1.25 | 23.5 | 0.365 | 0.0882 | 2.4 |
| 9 | 1.33 | 23.5 | 0.347 | 0.0882 | 2.0 |
| 10 | 1.40 | 23.5 | 0.379 | 0.0968 | 2.2 |
| 11 | 1.47 | 23.5 | 0.313 | 0.1086 | 1.4 |
| 12 | 1.53 | 23.5 | 0.282 | 0.1079 | 1.1 |
| 13 | 1.60 | 23.5 | 0.312 | 0.1150 | 1.3 |
| 14 | 1.66 | 23.5 | 0.313 | 0.1186 | 1.3 |
| 15 | 1.72 | 23.4 | 0.294 | 0.1230 | 1.1 |
| 16 | 1.78 | 23.4 | 0.266 | 0.1134 | 1.0 |
| 17 | 1.84 | 23.4 | 0.286 | 0.1133 | 1.1 |
| 18 | 1.91 | 23.4 | 0.294 | 0.1142 | 1.1 |
| 19 | 1.99 | 23.4 | 0.297 | 0.1173 | 1.1 |
| 20 | 2.07 | 23.4 | 0.233 | 0.1216 | 0.7 |
| 21 | 2.16 | 23.4 | 0.263 | 0.1303 | 0.8 |
| 22 | 2.24 | 23.3 | 0.246 | 0.1317 | 0.7 |
| 23 | 2.33 | 23.3 | 0.224 | 0.1454 | 0.5 |
| 24 | 2.39 | 23.3 | 0.228 | 0.1438 | 0.5 |
| 25 | 2.48 | 23.3 | 0.332 | 0.1490 | 1.1 |
| 26 | 2.57 | 23.3 | 0.337 | 0.1632 | 1.0 |
| 27 | 2.67 | 23.2 | 0.360 | 0.1680 | 1.2 |
| 28 | 2.78 | 23.2 | 0.335 | 0.1614 | 1.0 |
| 29 | 2.86 | 23.2 | 0.273 | 0.1696 | 0.7 |
| 30 | 2.95 | 23.2 | 0.267 | 0.1689 | 0.6 |
| 31 | 3.03 | 23.1 | 0.261 | 0.1657 | 0.6 |
| 32 | 3.12 | 23.1 | 0.240 | 0.1610 | 0.5 |
| 33 | 3.20 | 23.1 | 0.228 | 0.1549 | 0.5 |
| 34 | 3.30 | 23.1 | 0.179 | 0.1568 | 0.3 |
| 35 | 3.38 | 23.0 | 0.220 | 0.1541 | 0.5 |
| 36 | 3.47 | 23.0 | 0.259 | 0.1534 | 0.6 |
| 37 | 3.57 | 23.0 | 0.258 | 0.1506 | 0.6 |
| 38 | 3.64 | 22.9 | 0.225 | 0.1437 | 0.5 |
| 39 | 3.72 | 22.9 | 0.209 | 0.1652 | 0.4 |
| 40 | 3.83 | 22.9 | 0.248 | 0.1631 | 0.6 |
| 41 | 3.90 | 22.8 | 0.214 | 0.1989 | 0.3 |
| 42 | 3.98 | 22.8 | 0.275 | 0.1712 | 0.7 |
| 43 | 4.07 | 22.8 | 0.322 | 0.1688 | 0.9 |
| 44 | 4.18 | 22.7 | 0.350 | 0.1374 | 1.3 |
| 45 | 4.37 | 22.7 | 0.331 | 0.1225 | 1.3 |
| 46 | 4.50 | 22.6 | 0.290 | 0.1446 | 0.8 |
| 47 | 5.27 | 22.2 | 0.060 | 0.1656 | 0.0 |
| 48 | 5.38 | 22.2 | 0.104 | 0.1334 | 0.1 |
| 49 | 5.91 | 21.9 | 0.194 | 0.2332 | 0.2 |
| 50 | 6.10 | 21.8 | 0.218 | 0.2028 | 0.3 |
| 51 | 6.65 | 21.5 | 0.119 | 0.2939 | 0.1 |
| 52 | 6.79 | 21.4 | 0.223 | 0.2155 | 0.3 |
| 53 | 6.95 | 21.3 | 0.231 | 0.2238 | 0.3 |
| 54 | 7.41 | 21.0 | 0.224 | 0.3012 | 0.2 |

The heat capacity comes to 1.24 MJ/(m³ K), and the last column to 0.158 W/(m K). The mean mode moves at 0.30 km/s and has a width of 0.14 THz, against a mean spacing between branches of 7.52/54 = 0.14 THz. Weighted by the particle conductivity, the median speed is 1.23 km/s, the median lifetime 3.8 ps and the median mean free path 5.0 nm.

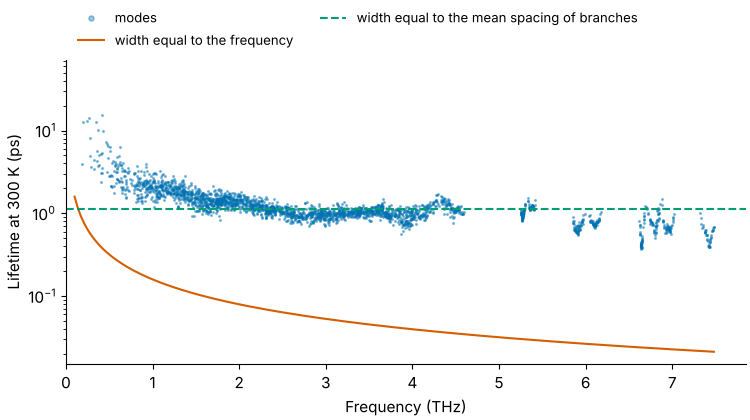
The lifetimes at 300 K of 2,500 modes of S403, picked at random from the mesh's distinct wave vectors. Modes below the dashed line overlap their neighbours, as do some above it where branches crowd. Below the solid line a mode would hardly oscillate, and none of those drawn lies there.

#### The conductivity

Conductivities are in W/(m K). x, y and z are the Cartesian axes in which the conventional cell's unit vectors are a = (1.000, 0.000, 0.000), b = (−0.267, 0.964, 0.000), c = (−0.241, −0.383, 0.892).

| T (K) | xx | yy | zz | yz | xz | xy | Mean as particles | Mean between branches | Mean in total | Width ÷ frequency, capped at 100%, mean by heat capacity |
| --- | --- | --- | --- | --- | --- | --- | --- | --- | --- | --- |
| 50 | 0.903 | 0.848 | 1.369 | 0.014 | 0.270 | −0.051 | 0.991 | 0.049 | 1.040 | 1.0% |
| 100 | 0.498 | 0.486 | 0.742 | 0.005 | 0.121 | −0.015 | 0.474 | 0.102 | 0.576 | 1.9% |
| 150 | 0.385 | 0.384 | 0.565 | 0.005 | 0.081 | −0.006 | 0.315 | 0.130 | 0.445 | 2.8% |
| 200 | 0.332 | 0.335 | 0.480 | 0.005 | 0.062 | −0.001 | 0.236 | 0.147 | 0.383 | 3.7% |
| 300 | 0.283 | 0.289 | 0.398 | 0.005 | 0.043 | 0.003 | 0.158 | 0.166 | 0.323 | 5.4% |
| 400 | 0.259 | 0.268 | 0.357 | 0.005 | 0.033 | 0.005 | 0.118 | 0.176 | 0.295 | 7.2% |
| 500 | 0.246 | 0.255 | 0.332 | 0.004 | 0.027 | 0.007 | 0.095 | 0.183 | 0.278 | 9.0% |
| 600 | 0.237 | 0.247 | 0.315 | 0.004 | 0.023 | 0.008 | 0.079 | 0.187 | 0.266 | 10.8% |
| 750 | 0.229 | 0.239 | 0.297 | 0.004 | 0.018 | 0.009 | 0.063 | 0.192 | 0.255 | 13.5% |
| 900 | 0.224 | 0.234 | 0.284 | 0.004 | 0.014 | 0.010 | 0.053 | 0.194 | 0.247 | 16.2% |

At 300 K the principal values are 0.268, 0.289 and 0.413, and the terms between branches give 51% of the mean. From 300 to 600 K the mean goes as T to the power −0.28, where particles with a classical heat capacity would give −1. The value at 50 K hangs on few modes, and is the least sure.

With the heat capacity C, the mean conductivity gives the diffusivity κ/C, which sets how fast a change of temperature spreads, and the effusivity √(κC), which sets how much heat a surface takes up.

| T (K) | κ (W/(m K)) | C (MJ/(m³ K)) | Diffusivity (mm²/s) | Effusivity (W √s/(m² K)) |
| --- | --- | --- | --- | --- |
| 100 | 0.576 | 1.05 | 0.550 | 780 |
| 300 | 0.323 | 1.24 | 0.260 | 630 |
| 600 | 0.266 | 1.27 | 0.210 | 580 |

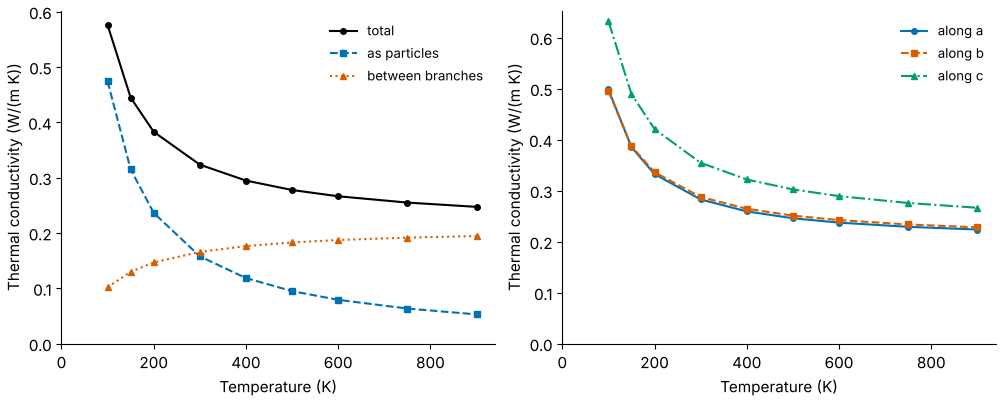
The lattice's thermal conductivity of S403, from the first run (on a mesh, with Lorentzian lines), as the mean over directions with its two parts (left), and in total along the conventional cell's axes (right).

#### Which phonons carry it

| Frequency (THz) | Particle conductivity at 300 K (mW/(m K)) |
| --- | --- |
| 0.00 to 0.38 | 37.1 |
| 0.38 to 0.75 | 62.6 |
| 0.75 to 1.13 | 17.3 |
| 1.13 to 1.50 | 10.7 |
| 1.50 to 1.88 | 6.8 |
| 1.88 to 2.26 | 4.2 |
| 2.26 to 2.63 | 3.7 |
| 2.63 to 3.01 | 3.4 |
| 3.01 to 3.38 | 2.0 |
| 3.38 to 3.76 | 2.4 |
| 3.76 to 4.13 | 2.8 |
| 4.13 to 4.51 | 2.8 |
| 4.51 to 4.89 | 0.4 |
| 4.89 to 5.26 | 0.0 |
| 5.26 to 5.64 | 0.1 |
| 5.64 to 6.01 | 0.2 |
| 6.01 to 6.39 | 0.3 |
| 6.39 to 6.77 | 0.2 |
| 6.77 to 7.14 | 0.6 |
| 7.14 to 7.52 | 0.2 |

| Mean free path up to (nm) | Share of the particle conductivity |
| --- | --- |
| 0.12 | 0.3% |
| 0.24 | 2.6% |
| 0.48 | 12.4% |
| 0.96 | 25.4% |
| 1.9 | 35.2% |
| 3.9 | 44.7% |
| 7.7 | 60.6% |
| 15 | 73.5% |
| 31 | 95.4% |

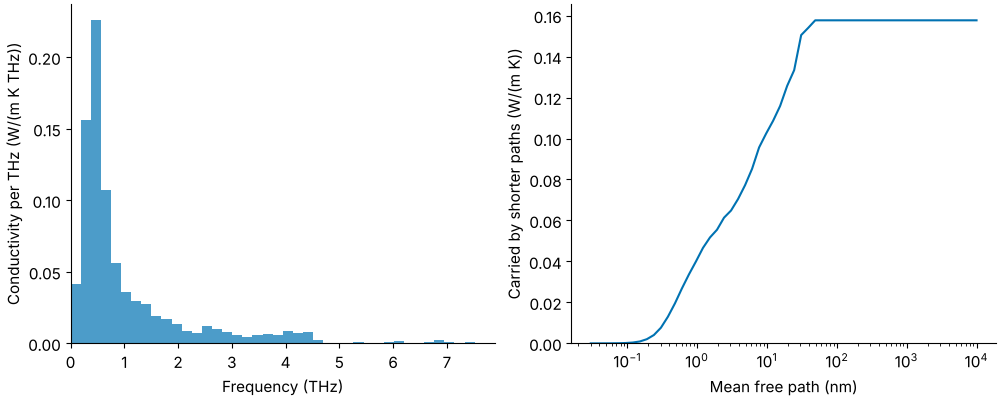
Which phonons of S403 carry the particle part of the conductivity at 300 K, by frequency (left) and accumulated over mean free path (right). Half of it comes from under 0.6 THz, and half from paths shorter than 5.0 nm.

Walls a distance L apart add a rate of about v/L to each mode. This is the mean conductivity with them, taking the terms between branches as unchanged, beside that of an isotopically pure crystal.

| T (K) | Large crystal | L = 10 nm | L = 30 nm | L = 100 nm | L = 1,000 nm | No isotopes |
| --- | --- | --- | --- | --- | --- | --- |
| 100 | 0.576 | 0.310 | 0.395 | 0.481 | 0.561 | 0.580 |
| 300 | 0.323 | 0.267 | 0.292 | 0.310 | 0.322 | 0.324 |
| 600 | 0.266 | 0.246 | 0.257 | 0.263 | 0.266 | 0.267 |

#### Convergence

At 300 K, as means over directions in W/(m K):

| Run | Wave vectors | Range of the constants (Å) | As particles | Between branches | Total |
| --- | --- | --- | --- | --- | --- |
| Main | 378 | 6.92 | 0.158 | 0.166 | 0.323 |
| Coarser mesh | 150 | 6.92 | 0.151 | 0.164 | 0.314 |
| Coarser mesh and shorter range | 150 | 5.67 | 0.156 | 0.162 | 0.319 |

The runs' differences give an error bar on the mean at 300 K. Where the finer mesh gives more, what a mesh misses is taken to go as its spacing.

| Source | Arithmetic | Change (W/(m K)) |
| --- | --- | --- |
| Mesh, carried on to an endless one | (0.323 − 0.314)/(∛(378/150) − 1) | 0.025 |
| Range of the constants | 0.319 − 0.314 | 0.005 |

The root of the sum of their squares is 0.025 W/(m K).

A finite mesh misses the longest sound waves, and relaxation times treat collisions that keep the crystal momentum as if they resisted the flow. Both tend to make the value too low, and leaving out four-phonon scattering and defects makes it too high.

### The polymorph's values

At 300 K the mean is 0.32 ± 0.03 W/(m K). That bar is the mean's alone, and covers the mesh and the range of the third-order constants, but those constants weren't tested against DFT for S403. It doesn't cover the harmonic supercell's size, four-phonon scattering, the shift of frequencies with temperature or defects, which may matter more.

At 300 K S403 conducts 0.283, 0.287 and 0.354 W/(m K) along its conventional axes a, b and c. Half of its particle part comes from mean free paths under 5.0 nm, and grains of 30 nm would bring the mean down to 0.292 W/(m K).

With the force constants interpolated between the supercell's own wave vectors, S403 has imaginary modes down to 0.17i THz, which are left out of any sum that meets them. At q = (−1/7, −1/21, 4/21) in the conventional cell's reciprocal axes, interpolation gives 0.17i THz, and a supercell that holds that wave vector gives 0.27 THz. So that mode is an artefact of the interpolation. The potential has no spins, so magnetic order, its heat capacity and its coupling to the lattice are left out. In S403 46% of the rms force at 600 K isn't harmonic, so its values at that temperature and above are rough. No separate long-range electric term is added to the phonons, so the splitting of longitudinal from transverse optical modes is missing at Γ and rough near it. The values are for a perfect crystal, and assume that the phase survives at each temperature.

The mesh misses the longest sound waves, which its part of the bar doesn't cover. In other structures that left the conductivity too low as a rule, most of all when cold. The Lorentzian lines also overstate the terms between branches, by up to 3% of the mean at 300 K in a rough test with damped oscillators, and by more when hot.

## Powder patterns and thermal motion of polymorph S403

DFT here is VASP in r²SCAN+rVV10.

The phonons here are calculated in the learned interatomic potential that was used for the structure search.

A powder pattern is how a laboratory would recognise the phase. The lines' places follow from the cell by Bragg's law, λ = 2d sin θ, and their strengths from the structure factor F = Σ f·exp(−2π² g·U·g)·exp(2πi g·r), summed over the atoms. Here g is the reciprocal vector of length 1/d, r an atom's place, U its tensor of mean square displacements, and f its scattering strength. For X-rays f starts at the atomic number and falls with sin θ/λ, and for neutrons it's a fixed length, which doesn't grow with the atomic number. Both come from standard tables for neutral, natural atoms. The wavelength is set to λ = 1.5406 Å (copper Kα₁) throughout.

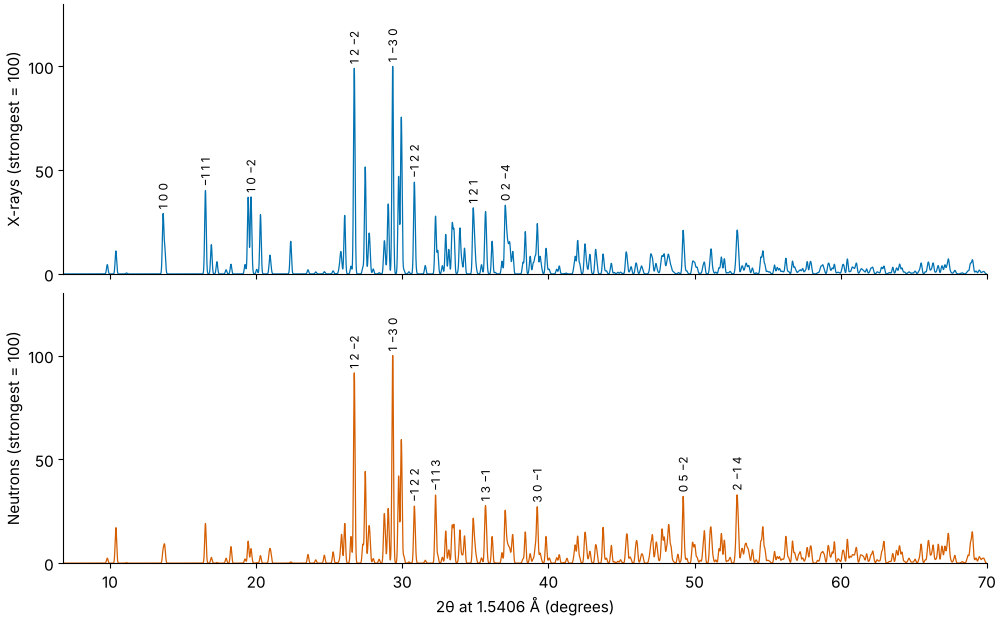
The calculated powder pattern of S403, for X-rays (top) and neutrons (bottom). Lines are given a full width of 0.12°, and some strong peaks are labelled, in the conventional cell of S403, by the reflection that adds the most at their top.

### Polymorph S403

DFT's static cell, in P1, has a = 7.133, b = 9.529 and c = 10.005 Å, with α = 107.4°, β = 103.5° and γ = 106.2°. The thermal strain comes from the learned potential's phonons in twelve strained cells. To first order it is the elastic compliance times Σ E·γ/V, where E is a mode's energy with its zero-point part, γ its Grüneisen tensor and V the volume. At 300 K that gives 0.86%, 0.77% and 0.91% along a, b and c. The cell then has a = 7.194, b = 9.601 and c = 10.096 Å, with α = 107.8°, β = 103.9° and γ = 105.6°, which is 2.5% larger in volume. The fractional coordinates are left as DFT's.

#### Thermal motion

An atom of mass m has U = Σ E·e·e*/(m·ω²), averaged over the mesh's wave vectors and summed over the branches, where E is a mode's energy with its zero-point part and e the atom's part of its eigenvector. These come from the learned potential's harmonic phonons, on a mesh of 12×10×8. A finite mesh misses a little of the longest waves' motion. At 300 K the distinct sites have the following, in Å², with B = 8π²U for the mean.

| Element and Wyckoff letter | x | y | z | Least U | Middle | Greatest | Mean U | B |
| --- | --- | --- | --- | --- | --- | --- | --- | --- |
| Zn a | 0.5995 | 0.9223 | 0.9181 | 0.0229 | 0.0251 | 0.0325 | 0.0269 | 2.12 |
| Zn a | 0.1114 | 0.9214 | 0.4308 | 0.0256 | 0.0286 | 0.0294 | 0.0279 | 2.20 |
| Br a | 0.9230 | 0.8807 | 0.0017 | 0.0203 | 0.0217 | 0.0531 | 0.0317 | 2.51 |
| Br a | 0.7741 | 0.9349 | 0.3274 | 0.0217 | 0.0226 | 0.0486 | 0.0309 | 2.44 |
| Br a | 0.0495 | 0.6428 | 0.3296 | 0.0227 | 0.0290 | 0.0407 | 0.0308 | 2.43 |
| Br a | 0.1639 | 0.0278 | 0.6945 | 0.0227 | 0.0244 | 0.0348 | 0.0273 | 2.15 |
| Br a | 0.3779 | 0.0823 | 0.3765 | 0.0208 | 0.0277 | 0.0412 | 0.0299 | 2.36 |
| Br a | 0.6494 | 0.4189 | 0.7597 | 0.0218 | 0.0330 | 0.0469 | 0.0339 | 2.68 |
| Br a | 0.5578 | 0.8539 | 0.6567 | 0.0221 | 0.0250 | 0.0339 | 0.0270 | 2.13 |
| Br a | 0.6269 | 0.1788 | 0.0763 | 0.0200 | 0.0270 | 0.0471 | 0.0314 | 2.48 |
| Br a | 0.0675 | 0.3783 | 0.5447 | 0.0217 | 0.0290 | 0.0480 | 0.0329 | 2.60 |
| Br a | 0.3218 | 0.7251 | 0.9355 | 0.0201 | 0.0294 | 0.0430 | 0.0308 | 2.43 |
| Br a | 0.1009 | 0.3264 | 0.9758 | 0.0181 | 0.0356 | 0.0470 | 0.0336 | 2.65 |
| Br a | 0.5055 | 0.4856 | 0.3569 | 0.0180 | 0.0302 | 0.0466 | 0.0316 | 2.50 |
| Ba a | 0.9100 | 0.6659 | 0.6499 | 0.0198 | 0.0212 | 0.0334 | 0.0248 | 1.96 |
| Ba a | 0.5940 | 0.5443 | 0.0755 | 0.0201 | 0.0283 | 0.0358 | 0.0281 | 2.22 |
| Eu a | 0.0833 | 0.2287 | 0.2385 | 0.0185 | 0.0299 | 0.0368 | 0.0284 | 2.24 |
| Eu a | 0.8073 | 0.1629 | 0.6474 | 0.0213 | 0.0227 | 0.0316 | 0.0252 | 1.99 |

| T (K) | Mean U of Zn | Mean U of Br | Mean U of Ba | Mean U of Eu |
| --- | --- | --- | --- | --- |
| 0 | 0.0028 | 0.0030 | 0.0022 | 0.0021 |
| 100 | 0.0096 | 0.0108 | 0.0091 | 0.0092 |
| 200 | 0.0184 | 0.0208 | 0.0177 | 0.0179 |
| 300 | 0.0274 | 0.0310 | 0.0264 | 0.0268 |
| 400 | 0.0364 | 0.0412 | 0.0352 | 0.0357 |
| 600 | 0.0544 | 0.0617 | 0.0527 | 0.0534 |
| 900 | 0.0815 | 0.0925 | 0.0790 | 0.0801 |

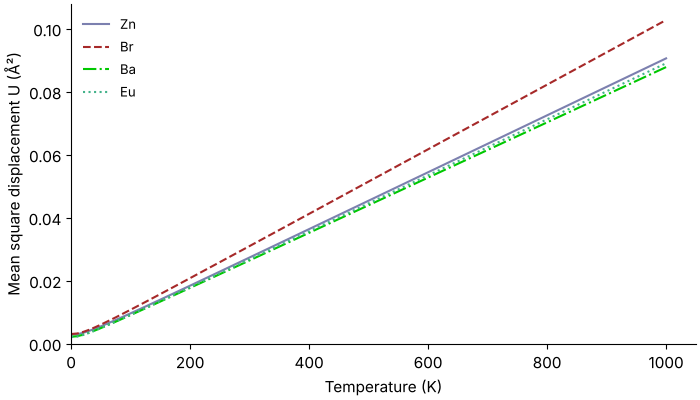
The harmonic mean square displacement along one direction in S403, averaged over directions and over each element's atoms. What remains at 0 K is zero-point motion.

#### The strongest X-ray line, worked through

For 1 2 −2, d = 3.3337 Å, so 2θ = 26.72° and sin θ/λ = 0.1500 per Å. Each element's sum is over its atoms in the calculated cell of 18, and holds their phases and thermal factors.

| Element | f (electrons) | Sum, real part | Imaginary part |
| --- | --- | --- | --- |
| Zn | 26.12 | 0.059 | −0.070 |
| Br | 30.10 | 4.138 | −8.068 |
| Ba | 47.84 | −0.038 | −0.523 |
| Eu | 55.20 | 1.365 | −0.441 |

Adding f times each sum gives |F| = 355.3 electrons. The line's strength is |F|² times the number of equivalent reflections, 2, times the Lorentz and polarisation factor (1 + cos²2θ)/(sin²θ·cos θ) = 34.6. Neutrons have the same form without the factor 1 + cos²2θ.

#### Lines

From 2θ = 3.1° to 70°, 358 distinct reflections reach 1% of the strongest for X-rays or for neutrons. These are the 150 strongest. Reflections that overlap are listed apart.

| h k l | d (Å) | 2θ (°) | Equivalents | X-ray F (electrons) | X-ray strength (strongest = 100) | Neutron F (fm) | Neutron strength (strongest = 100) |
| --- | --- | --- | --- | --- | --- | --- | --- |
| 0 0 1 | 9.0011 | 9.82 | 2 | 27.1 | 4.5 | 4.4 | 2.6 |
| 0 1 0 | 8.4934 | 10.41 | 2 | 45.1 | 11.2 | 12.4 | 18.7 |
| 1 0 0 | 6.4880 | 13.64 | 2 | 94.5 | 28.4 | 9.2 | 6.1 |
| 1 0 −1 | 6.4459 | 13.73 | 2 | 24.3 | 1.9 | 8.9 | 5.6 |
| 1 −1 0 | 6.4302 | 13.76 | 2 | 56.8 | 10.1 | 7.6 | 4.1 |
| −1 1 1 | 5.3569 | 16.53 | 2 | 137.5 | 40.6 | 20.6 | 20.8 |
| 0 1 1 | 5.2303 | 16.94 | 2 | 83.4 | 14.2 | 8.0 | 3.0 |
| 1 −1 1 | 5.1158 | 17.32 | 2 | 55.2 | 5.9 | 2.8 | 0.3 |
| 0 1 −2 | 4.8488 | 18.28 | 2 | 52.0 | 4.7 | 14.7 | 8.7 |
| 0 2 −1 | 4.6081 | 19.25 | 2 | 54.0 | 4.6 | 7.8 | 2.2 |
| 1 0 1 | 4.5582 | 19.46 | 2 | 155.8 | 37.3 | 18.0 | 11.5 |
| 1 0 −2 | 4.5146 | 19.65 | 2 | 153.9 | 35.7 | 14.3 | 7.1 |
| 1 −2 0 | 4.3710 | 20.30 | 2 | 143.1 | 28.8 | 11.0 | 4.0 |
| 1 1 −2 | 4.2387 | 20.94 | 2 | 76.1 | 7.6 | 10.4 | 3.3 |
| 1 −2 1 | 4.2253 | 21.01 | 2 | 44.0 | 2.5 | 12.1 | 4.5 |
| 0 2 −2 | 3.9709 | 22.37 | 2 | 117.5 | 15.9 | 5.0 | 0.7 |
| −1 1 2 | 3.7744 | 23.55 | 2 | 44.3 | 2.0 | 13.6 | 4.5 |
| 1 −1 2 | 3.6057 | 24.67 | 2 | 34.3 | 1.1 | 13.6 | 4.2 |
| −2 1 1 | 3.5212 | 25.27 | 2 | 41.0 | 1.5 | 16.6 | 5.9 |
| 0 1 2 | 3.4517 | 25.79 | 2 | 103.1 | 9.1 | 15.0 | 4.7 |
| 1 −2 2 | 3.4427 | 25.86 | 2 | 63.4 | 3.4 | 25.1 | 12.9 |
| 1 2 −1 | 3.4163 | 26.06 | 2 | 175.0 | 25.6 | 24.1 | 11.8 |
| 1 1 1 | 3.4144 | 26.08 | 2 | 60.0 | 3.0 | 21.3 | 9.2 |
| 0 2 1 | 3.3616 | 26.49 | 2 | 68.3 | 3.8 | 26.7 | 14.0 |
| 1 2 −2 | 3.3337 | 26.72 | 2 | 355.3 | 100.0 | 72.0 | 100.0 |
| 0 1 −3 | 3.2634 | 27.31 | 2 | 63.0 | 3.0 | 22.9 | 9.7 |
| 1 1 −3 | 3.2446 | 27.47 | 2 | 206.1 | 31.7 | 37.9 | 26.3 |
| 2 0 0 | 3.2440 | 27.47 | 2 | 165.0 | 20.3 | 34.5 | 21.8 |
| 2 0 −2 | 3.2230 | 27.66 | 2 | 51.6 | 2.0 | 16.1 | 4.7 |
| 2 −2 0 | 3.2151 | 27.72 | 2 | 143.5 | 15.1 | 27.2 | 13.3 |
| 1 0 2 | 3.2077 | 27.79 | 2 | 105.1 | 8.1 | 22.9 | 9.4 |
| −2 1 2 | 3.1014 | 28.76 | 2 | 135.1 | 12.4 | 35.6 | 21.3 |
| 0 2 −3 | 3.0944 | 28.83 | 2 | 102.4 | 7.1 | 23.6 | 9.3 |
| −2 2 1 | 3.0755 | 29.01 | 2 | 140.4 | 13.1 | 26.8 | 11.9 |
| 0 3 −1 | 3.0707 | 29.06 | 2 | 158.5 | 16.6 | 26.5 | 11.6 |
| 1 2 0 | 3.0704 | 29.06 | 2 | 107.9 | 7.7 | 22.4 | 8.2 |
| 2 −1 1 | 3.0418 | 29.34 | 2 | 277.1 | 49.9 | 56.3 | 51.1 |
| 1 −3 0 | 3.0398 | 29.36 | 2 | 286.0 | 53.0 | 61.0 | 60.0 |
| 0 0 3 | 3.0004 | 29.75 | 2 | 273.8 | 47.2 | 53.9 | 45.7 |
| 2 −2 1 | 2.9821 | 29.94 | 2 | 346.4 | 74.6 | 64.0 | 63.7 |
| −1 2 2 | 2.8983 | 30.83 | 2 | 256.2 | 38.3 | 41.6 | 25.5 |
| 1 −3 2 | 2.8922 | 30.89 | 2 | 102.2 | 6.1 | 18.9 | 5.3 |
| −1 1 3 | 2.7711 | 32.28 | 2 | 230.0 | 28.0 | 51.4 | 35.7 |
| 2 0 1 | 2.7584 | 32.43 | 2 | 145.8 | 11.1 | 17.8 | 4.2 |
| 2 1 0 | 2.7141 | 32.98 | 2 | 195.0 | 19.2 | 36.0 | 16.9 |
| 1 −2 3 | 2.6976 | 33.18 | 2 | 154.7 | 11.9 | 23.3 | 6.9 |
| 2 −3 0 | 2.6804 | 33.40 | 2 | 115.6 | 6.6 | 24.8 | 7.8 |
| −2 2 2 | 2.6785 | 33.43 | 2 | 188.0 | 17.3 | 30.3 | 11.7 |
| 1 −1 3 | 2.6696 | 33.54 | 2 | 202.8 | 20.0 | 38.9 | 19.0 |
| 2 1 −3 | 2.6389 | 33.94 | 2 | 214.4 | 21.8 | 37.3 | 17.1 |
| 2 −3 1 | 2.6303 | 34.06 | 2 | 113.1 | 6.0 | 15.1 | 2.8 |
| 0 2 2 | 2.6151 | 34.26 | 2 | 163.9 | 12.5 | 34.3 | 14.2 |
| 1 2 1 | 2.5722 | 34.85 | 2 | 257.9 | 29.8 | 43.4 | 22.1 |
| −2 1 3 | 2.5652 | 34.95 | 2 | 144.6 | 9.3 | 20.7 | 5.0 |
| 1 3 −2 | 2.5647 | 34.96 | 2 | 102.6 | 4.7 | 19.7 | 4.5 |
| 0 1 3 | 2.5319 | 35.43 | 2 | 102.1 | 4.5 | 15.6 | 2.8 |
| 1 3 −1 | 2.5151 | 35.67 | 2 | 190.5 | 15.4 | 40.0 | 17.9 |
| −2 3 1 | 2.5116 | 35.72 | 2 | 200.9 | 17.1 | 35.6 | 14.2 |
| 1 1 −4 | 2.5078 | 35.78 | 2 | 99.8 | 4.2 | 24.4 | 6.7 |
| 1 −3 3 | 2.4826 | 36.15 | 2 | 196.4 | 15.9 | 35.7 | 14.0 |
| 0 3 1 | 2.4386 | 36.83 | 2 | 125.1 | 6.2 | 22.8 | 5.5 |
| 0 1 −4 | 2.4257 | 37.03 | 2 | 192.5 | 14.5 | 36.7 | 14.1 |
| 0 2 −4 | 2.4244 | 37.05 | 2 | 204.1 | 16.3 | 34.5 | 12.5 |
| 1 0 3 | 2.4187 | 37.14 | 2 | 199.6 | 15.5 | 29.3 | 9.0 |
| 2 2 −1 | 2.4127 | 37.24 | 2 | 169.1 | 11.1 | 26.5 | 7.3 |
| 1 2 −4 | 2.4068 | 37.33 | 2 | 157.4 | 9.5 | 23.4 | 5.7 |
| 1 0 −4 | 2.4034 | 37.39 | 2 | 137.3 | 7.2 | 15.8 | 2.6 |
| −3 1 1 | 2.3975 | 37.48 | 2 | 73.4 | 2.1 | 20.4 | 4.3 |
| 2 −3 2 | 2.3933 | 37.55 | 2 | 99.7 | 3.8 | 24.3 | 6.0 |
| 1 −4 1 | 2.3918 | 37.57 | 2 | 134.4 | 6.9 | 28.1 | 8.1 |
| 2 2 −3 | 2.3505 | 38.26 | 2 | 123.2 | 5.5 | 14.8 | 2.2 |
| 1 −4 2 | 2.3411 | 38.42 | 2 | 233.4 | 19.7 | 40.0 | 15.7 |
| −3 2 1 | 2.3212 | 38.76 | 2 | 139.0 | 6.8 | 19.8 | 3.8 |
| 3 −1 0 | 2.3102 | 38.95 | 2 | 117.9 | 4.9 | 14.5 | 2.0 |
| −1 2 3 | 2.2976 | 39.18 | 2 | 84.8 | 2.5 | 24.0 | 5.5 |
| 3 0 −1 | 2.2938 | 39.24 | 2 | 258.6 | 23.0 | 53.3 | 26.8 |
| 1 −4 0 | 2.2832 | 39.43 | 2 | 151.6 | 7.8 | 22.5 | 4.7 |
| 2 1 −4 | 2.2612 | 39.83 | 2 | 175.5 | 10.3 | 38.3 | 13.5 |
| 1 −4 3 | 2.1577 | 41.83 | 2 | 116.0 | 4.0 | 26.1 | 5.7 |
| 3 −2 1 | 2.1497 | 42.00 | 2 | 180.9 | 9.7 | 33.2 | 9.2 |
| 3 0 −3 | 2.1486 | 42.02 | 2 | 151.2 | 6.8 | 24.7 | 5.1 |
| −3 1 3 | 2.1261 | 42.48 | 2 | 188.0 | 10.2 | 34.3 | 9.6 |
| 0 4 0 | 2.1233 | 42.54 | 2 | 149.0 | 6.4 | 33.0 | 8.9 |
| 2 2 −4 | 2.1193 | 42.63 | 2 | 103.9 | 3.1 | 24.2 | 4.8 |
| −3 3 1 | 2.1083 | 42.86 | 2 | 150.4 | 6.4 | 23.3 | 4.4 |
| 0 2 3 | 2.0914 | 43.22 | 2 | 191.9 | 10.2 | 30.4 | 7.3 |
| 1 −3 4 | 2.0868 | 43.32 | 2 | 117.6 | 3.8 | 23.0 | 4.2 |
| 3 1 −1 | 2.0678 | 43.74 | 2 | 177.7 | 8.5 | 46.9 | 17.1 |
| 3 1 −3 | 2.0424 | 44.31 | 2 | 128.8 | 4.4 | 31.9 | 7.7 |
| 1 4 −3 | 1.9997 | 45.31 | 2 | 191.5 | 9.2 | 36.6 | 9.8 |
| 1 2 −5 | 1.9961 | 45.40 | 2 | 145.4 | 5.3 | 40.6 | 12.0 |
| −3 3 2 | 1.9728 | 45.97 | 2 | 111.8 | 3.0 | 28.3 | 5.7 |
| 2 3 −1 | 1.9702 | 46.03 | 2 | 114.2 | 3.1 | 27.5 | 5.4 |
| 1 4 −1 | 1.9680 | 46.09 | 2 | 59.6 | 0.9 | 30.7 | 6.7 |
| 3 1 0 | 1.9318 | 47.00 | 2 | 183.1 | 7.7 | 33.7 | 7.8 |
| 1 0 4 | 1.9268 | 47.13 | 2 | 156.2 | 5.6 | 41.9 | 12.0 |
| 2 1 −5 | 1.9165 | 47.40 | 2 | 68.4 | 1.1 | 32.2 | 7.0 |
| −1 3 3 | 1.9022 | 47.78 | 2 | 167.5 | 6.2 | 48.5 | 15.7 |
| 0 3 −5 | 1.8963 | 47.93 | 2 | 179.5 | 7.1 | 41.2 | 11.3 |
| 3 1 −4 | 1.8909 | 48.08 | 2 | 132.2 | 3.8 | 31.0 | 6.3 |
| −2 2 4 | 1.8872 | 48.18 | 2 | 180.1 | 7.1 | 36.8 | 8.9 |
| 3 −4 1 | 1.8850 | 48.24 | 2 | 108.0 | 2.5 | 41.8 | 11.5 |
| 1 3 −5 | 1.8832 | 48.29 | 2 | 140.7 | 4.3 | 29.1 | 5.5 |
| 1 4 −4 | 1.8796 | 48.39 | 2 | 102.5 | 2.3 | 31.0 | 6.3 |
| 3 −1 2 | 1.8627 | 48.86 | 2 | 32.4 | 0.2 | 26.8 | 4.6 |
| −3 4 1 | 1.8504 | 49.20 | 2 | 204.1 | 8.6 | 47.6 | 14.4 |
| 0 5 −2 | 1.8492 | 49.23 | 2 | 242.8 | 12.2 | 58.4 | 21.7 |
| −2 4 2 | 1.8461 | 49.32 | 2 | 145.9 | 4.4 | 22.4 | 3.2 |
| 1 4 0 | 1.8279 | 49.85 | 2 | 138.1 | 3.8 | 35.2 | 7.7 |
| −1 4 2 | 1.8259 | 49.90 | 2 | 107.4 | 2.3 | 26.8 | 4.5 |
| 2 −5 2 | 1.8219 | 50.02 | 2 | 148.8 | 4.4 | 37.6 | 8.8 |
| 2 −2 4 | 1.8028 | 50.59 | 2 | 115.2 | 2.6 | 31.3 | 5.9 |
| 2 −3 4 | 1.7998 | 50.68 | 2 | 153.7 | 4.6 | 50.1 | 15.2 |
| −4 2 1 | 1.7874 | 51.06 | 2 | 136.1 | 3.5 | 42.5 | 10.8 |
| −4 1 2 | 1.7844 | 51.15 | 2 | 222.1 | 9.4 | 43.4 | 11.3 |
| 3 2 −4 | 1.7673 | 51.68 | 2 | 126.3 | 3.0 | 35.6 | 7.4 |
| −2 1 5 | 1.7622 | 51.84 | 2 | 181.5 | 6.1 | 47.0 | 12.9 |
| 1 3 2 | 1.7559 | 52.04 | 2 | 194.3 | 6.9 | 43.0 | 10.7 |
| 2 −1 4 | 1.7294 | 52.90 | 2 | 284.2 | 14.2 | 63.3 | 22.6 |
| −3 4 2 | 1.7293 | 52.90 | 2 | 116.4 | 2.4 | 34.8 | 6.8 |
| 2 −5 3 | 1.7270 | 52.98 | 2 | 188.3 | 6.2 | 38.7 | 8.5 |
| 3 0 2 | 1.7268 | 52.99 | 2 | 171.0 | 5.1 | 35.6 | 7.1 |
| 1 4 −5 | 1.7132 | 53.44 | 2 | 102.5 | 1.8 | 34.2 | 6.5 |
| 3 0 −5 | 1.7102 | 53.54 | 2 | 143.0 | 3.5 | 30.7 | 5.2 |
| 2 2 2 | 1.7072 | 53.64 | 2 | 70.1 | 0.8 | 30.1 | 5.0 |
| 4 0 −3 | 1.6981 | 53.95 | 2 | 116.3 | 2.3 | 29.6 | 4.8 |
| 1 −4 5 | 1.6818 | 54.52 | 2 | 157.6 | 4.1 | 33.9 | 6.2 |
| −1 5 1 | 1.6779 | 54.66 | 2 | 164.7 | 4.4 | 42.1 | 9.5 |
| 3 −5 1 | 1.6770 | 54.69 | 2 | 202.7 | 6.7 | 42.5 | 9.7 |
| 1 4 1 | 1.6551 | 55.47 | 2 | 160.5 | 4.1 | 34.2 | 6.1 |
| 3 3 −2 | 1.6340 | 56.25 | 2 | 190.0 | 5.5 | 42.1 | 9.1 |
| 4 0 0 | 1.6220 | 56.71 | 2 | 188.8 | 5.3 | 42.5 | 9.1 |
| −1 3 4 | 1.6184 | 56.84 | 2 | 143.5 | 3.1 | 31.6 | 5.0 |
| −4 4 1 | 1.5960 | 57.72 | 2 | 146.7 | 3.1 | 30.6 | 4.6 |
| 2 0 −6 | 1.5911 | 57.91 | 2 | 175.7 | 4.4 | 34.3 | 5.7 |
| 3 1 2 | 1.5613 | 59.12 | 2 | 145.9 | 2.9 | 34.3 | 5.6 |
| 2 3 −6 | 1.5541 | 59.43 | 2 | 139.9 | 2.6 | 33.0 | 5.1 |
| −4 2 4 | 1.5507 | 59.57 | 2 | 186.4 | 4.7 | 48.7 | 11.1 |
| 4 −3 2 | 1.5300 | 60.46 | 2 | 224.0 | 6.5 | 50.6 | 11.7 |
| 3 −3 4 | 1.5156 | 61.09 | 2 | 178.9 | 4.1 | 36.1 | 5.9 |
| 0 2 5 | 1.4625 | 63.56 | 2 | 165.4 | 3.2 | 33.9 | 4.9 |
| 3 −6 0 | 1.4570 | 63.83 | 2 | 141.2 | 2.3 | 34.1 | 4.9 |
| −3 4 4 | 1.4240 | 65.49 | 2 | 178.4 | 3.5 | 40.4 | 6.7 |
| 1 −6 5 | 1.4136 | 66.04 | 2 | 126.8 | 1.7 | 35.6 | 5.1 |
| 1 −5 6 | 1.4014 | 66.69 | 2 | 152.8 | 2.4 | 41.3 | 6.8 |
| −1 3 5 | 1.3977 | 66.89 | 2 | 110.3 | 1.3 | 33.1 | 4.3 |
| 5 −2 0 | 1.3934 | 67.12 | 2 | 133.6 | 1.8 | 33.4 | 4.4 |
| −3 5 3 | 1.3909 | 67.26 | 2 | 150.3 | 2.3 | 37.7 | 5.6 |
| 3 1 3 | 1.3889 | 67.37 | 2 | 168.3 | 2.9 | 41.0 | 6.6 |
| 5 −1 0 | 1.3601 | 68.99 | 2 | 155.9 | 2.4 | 45.5 | 7.8 |

### Limits

As a test, six supercells were drawn from the harmonic phonons' own distribution of displacements, with zero-point motion. This is the rms force that the harmonic constants miss in them, as a share of the whole, at the first of 100, 300 and 600 K where it passes 40%. A large share need not shift an element's mean frequency much.

| T (K) | All atoms of S403 | Zn | Br | Ba | Eu |
| --- | --- | --- | --- | --- | --- |
| 600 | 46% | 44% | 44% | 50% | 54% |

Texture, absorption, anomalous scattering and diffuse scattering are left out. The neutron pattern is the nuclei's alone, with no magnetic lines. Neutrons are strongly absorbed by natural Eu, and that absorption is left out. With the force constants interpolated between the supercell's own wave vectors, S403 has imaginary modes down to 0.17i THz, which are left out of any sum that meets them. At q = (−1/7, −1/21, 4/21) in the conventional cell's reciprocal axes, interpolation gives 0.17i THz, and a supercell that holds that wave vector gives 0.27 THz. So that mode is an artefact of the interpolation. In S403 46% of the rms force at 600 K isn't harmonic, so its values at that temperature and above are rough. No separate long-range electric term is added to the phonons, so the splitting of longitudinal from transverse optical modes is missing at Γ and rough near it.
